# Simulated properties of TiBe2Se3O10, polymorph S1 (part 2 of 2)

The nominal charges in TiBe2Se3O10 are Ti +4, Be +2, Se +4 and O -2. A structure search gave the polymorphs and their orderings their names. “The learned potential” is the interatomic potential of that search. PET-MAD and PET-OMat are open learned potentials, and are named wherever they're used. These logs supplement a report on the compound, whose other calculations supply the inputs that aren't derived here.

S1, an ordered state, as relaxed in r²SCAN+rVV10 with no U, in fractional coordinates:
P1; a 4.513, b 7.024, c 7.712, α 65.7, β 78.4, γ 72.9
Ti 0.651 0.275 0.898
Be 0.825 0.708 0.619
Be 0.782 0.145 0.584
Se 0.438 0.591 0.449
Se 0.144 0.131 0.225
Se 0.335 0.897 0.838
O 0.481 0.987 0.963
O 0.022 0.108 0.740
O 0.513 0.335 0.637
O 0.752 0.679 0.435
O 0.618 0.942 0.638
O 0.874 0.101 0.115
O 0.901 0.253 0.366
O 0.749 0.517 0.811
O 0.181 0.726 0.578
O 0.270 0.347 0.050
Ti has 6 O at 1.71–2.20 Å; Be has 4 O at 1.58–1.68 Å; Se has 3 O at 1.67–1.78 Å.
By those neighbours, no two Ti share an anion; the Be polyhedra share corners with one another and form isolated groups; no two Se share an anion. All the bonds between cations and anions together form a three-dimensional network.

A calculation below may use another cell or other axes, or relax the structure again.

## Optical transitions of the defects in polymorph S1 of TiBe₂Se₃O₁₀

Light moves an electron faster than the atoms can follow. So a defect absorbs at its level's distance from a band plus the energy by which its new charge then relaxes, and emits at that distance less the relaxation of its old one. Each of those relaxation energies needs one charge calculated with the atoms where the other charge had left them.

The supercell of 80 atoms, the settings of VASP's r²SCAN+rVV10, the formation energy and the crystal's chemical potentials are those of the native point defects. There the perfect cell's energy was −751.0534 eV, and HSE06's band edges gave E_v = −0.104 eV and a gap of 4.94 eV.

In such a cell the atoms screen the old charge q′, and only the electrons screen the new one, q. A unit charge's images cost 0.5948 eV with the electronic permittivity (as DFT gave it for the dielectric response, with principal values of 3.21, 3.28 and 3.51) and 0.2843 eV with the static one, so the relaxed atoms hold a charge p = −q′(1 − 0.2843/0.5948). After Gake, Kumagai, Freysoldt and Oba, the correction is then the old charge's own, less 0.5948(q′ + p)², plus 0.5948(q + p)², less (q + p)C + (q − q′)C′. C is the constant by which the sudden change of potential at the far atoms differs from a point charge's, and C′ is the old charge's such constant, from its table. That point charge is put on the atom with the largest share of the orbital, if that is over a quarter, and otherwise on the defect. A transition's error bar has those two constants' scatter and the two states' change with k. Levels in the gap were taken with common defects first. The list needn't be complete, and some of its defects may be rare.

### The Se-on-Ti antisite (0/−1)

Among the native defects, the two relaxed states gave these values.

| State | E_defect − E_perfect (eV) | Far atoms' constant (V) | E_corr (eV) | E_f against the pure elements, at E_F = 0 (eV) |
|---|---|---|---|---|
| Se-on-Ti antisite at 0 | 6.906 | 0.000 | 0.000 | 8.37 |
| Se-on-Ti antisite at −1 | 10.487 | −0.096 | 0.188 | 12.24 |

At charge 0, with the atoms of charge −1, VASP ended with these iterations and levels, in eV.

```
       N       E                     dE             d eps       ncg     rms          rms(c)
...
DAV:   3    -0.742460848365E+03    0.91564E-01   -0.16262E+00   688   0.366E+00    0.133E+00
DAV:   4    -0.742448167672E+03    0.12681E-01   -0.18036E-01   664   0.134E+00    0.758E-01
DAV:   5    -0.742447210851E+03    0.95682E-03   -0.24859E-02   632   0.523E-01    0.390E-01
DAV:   6    -0.742447226454E+03   -0.15603E-04   -0.10227E-02   584   0.288E-01    0.171E-01
DAV:   7    -0.742446943345E+03    0.28311E-03   -0.18588E-03   584   0.143E-01    0.821E-02
DAV:   8    -0.742446981193E+03   -0.37849E-04   -0.99207E-04   432   0.874E-02
   1 F= -.74244698E+03 E0= -.74244698E+03  d E =-.734898E-15

  free  energy   TOTEN  =      -742.44698119 eV
  energy  without entropy=     -742.44698119  energy(sigma->0) =     -742.44698119

 k-point     1 :       0.2300    0.2700   -0.2920
  band No.  band energies     occupation
    223       0.4193      2.00000
    224       0.4656      2.00000
    225       0.4860      2.00000
    226       0.5696      2.00000
    227       0.6163      2.00000
    228       0.6676      2.00000
    229       1.5282      0.00000
    230       4.1566      0.00000
    231       4.5369      0.00000
    232       4.5938      0.00000
    233       4.6546      0.00000
    234       4.7025      0.00000
```

This single point took 2 min of wall time on 16 CPU cores. Its potentials at the atoms were these, and are compared with those of the old charge's relaxed cell. Its atoms are Be 1 to 10, O 11 to 60, Ti 61 to 64 and Se 65 to 80.

```
       1 -36.3501       2 -36.9321       3 -36.2397       4 -36.9018       5 -36.2866
       6 -36.8116       7 -36.2626       8 -37.0050       9 -37.0187      10 -36.7280
      11 -76.6794      12 -77.2710      13 -77.3512      14 -76.7165      15 -77.2607
      16 -76.7688      17 -76.6825      18 -76.2100      19 -76.9298      20 -76.8294
      21 -76.6646      22 -77.3214      23 -77.0811      24 -76.6492      25 -77.2073
      26 -76.6693      27 -76.5951      28 -76.0438      29 -76.7028      30 -76.7631
      31 -76.5002      32 -77.0582      33 -77.0821      34 -76.6479      35 -76.9843
      36 -76.7480      37 -76.8120      38 -76.0563      39 -76.6359      40 -76.6715
      41 -76.9957      42 -77.0710      43 -77.1093      44 -76.6105      45 -77.3254
      46 -78.7257      47 -77.3423      48 -76.0498      49 -76.7460      50 -77.1861
      51 -76.8879      52 -76.9755      53 -77.0651      54 -76.6641      55 -77.3998
      56 -76.9753      57 -76.7214      58 -78.7019      59 -76.6692      60 -77.4494
      61 -60.3625      62 -60.1041      63 -59.9926      64 -59.9770      65 -63.2567
      66 -63.0702      67 -63.3099      68 -63.0988      69 -62.9605      70 -63.2483
      71 -63.0965      72 -62.8843      73 -63.0288      74 -63.1578      75 -63.0062
      76 -63.4372      77 -64.5512      78 -63.0898      79 -63.8838      80 -63.5441
```

Here p = 0.522, and C = 0.050 V with a scatter of 0.046 V, so the correction is 0.188 − 0.5948 × (−0.478)² + 0.5948 × (0.522)² − (0.522)(0.050) − (+1)(−0.096) = +0.285 eV. Charge 0 then relaxes by (−742.4470 + (0.285)) − (−744.1473 + (0.000)) = 1.98 eV.

At charge −1, with the atoms of charge 0, VASP ended with these iterations and levels, in eV.

```
       N       E                     dE             d eps       ncg     rms          rms(c)
...
DAV:  16    -0.739800172605E+03    0.14264E-01   -0.20164E-01  1320   0.118E+00    0.140E+00
DAV:  17    -0.739800956182E+03   -0.78358E-03   -0.42832E-02  1240   0.412E-01    0.969E-01
DAV:  18    -0.739805777897E+03   -0.48217E-02   -0.96407E-02  1360   0.518E-01    0.161E+00
DAV:  19    -0.739800500234E+03    0.52777E-02   -0.32234E-02  1280   0.358E-01    0.448E-01
DAV:  20    -0.739801786951E+03   -0.12867E-02   -0.48800E-03  1248   0.167E-01    0.217E-01
DAV:  21    -0.739801867995E+03   -0.81045E-04   -0.70941E-04   744   0.798E-02
   1 F= -.73980187E+03 E0= -.73980154E+03  d E =-.646937E-03  mag=     1.0000

  free  energy   TOTEN  =      -739.80186800 eV
  energy  without entropy=     -739.80122106  energy(sigma->0) =     -739.80154453

 spin component 1
 k-point     1 :       0.2300    0.2700   -0.2920
  band No.  band energies     occupation
    224       0.4569      1.00000
    225       0.4984      1.00000
    226       0.5299      1.00000
    227       0.5857      1.00000
    228       0.8551      1.00000
    229       4.4043      0.99164
    230       4.4721      0.00823
    231       4.4900      0.00012
    232       4.5183      0.00000
    233       4.9089      0.00000
    234       4.9765      0.00000
    235       4.9971      0.00000
 spin component 2
 k-point     1 :       0.2300    0.2700   -0.2920
  band No.  band energies     occupation
    223       0.4310      1.00000
    224       0.4609      1.00000
    225       0.5003      1.00000
    226       0.5334      1.00000
    227       0.5888      1.00000
    228       0.8674      1.00000
    229       4.7570      0.00000
    230       4.7817      0.00000
    231       4.8526      0.00000
    232       5.0160      0.00000
    233       5.0379      0.00000
    234       5.0817      0.00000
```

This single point took 4 min of wall time on 16 CPU cores. Its potentials at the atoms were these, and are compared with those of the old charge's relaxed cell. Its atoms are Be 1 to 10, O 11 to 60, Ti 61 to 64 and Se 65 to 80.

```
       1 -36.3647       2 -36.9307       3 -36.4759       4 -37.0900       5 -36.3874
       6 -37.1282       7 -36.2595       8 -37.0066       9 -36.7982      10 -36.7012
      11 -76.8794      12 -76.8013      13 -77.1216      14 -76.7139      15 -77.3954
      16 -76.8728      17 -76.8353      18 -75.7835      19 -76.8204      20 -76.7833
      21 -76.8332      22 -77.1758      23 -77.2710      24 -76.8056      25 -77.3653
      26 -76.8461      27 -76.8232      28 -76.0700      29 -76.9112      30 -76.8626
      31 -76.4585      32 -77.2122      33 -77.2857      34 -76.7943      35 -77.0418
      36 -77.0413      37 -77.1280      38 -76.0724      39 -76.8752      40 -76.7300
      41 -76.5865      42 -77.2284      43 -77.1625      44 -76.7163      45 -77.1650
      46 -77.6025      47 -76.9327      48 -75.9103      49 -76.8093      50 -77.8605
      51 -76.8589      52 -76.9636      53 -76.6672      54 -76.5842      55 -77.4279
      56 -76.6586      57 -76.6573      58 -77.3112      59 -76.5938      60 -76.8646
      61 -59.3716      62 -59.8772      63 -59.8766      64 -59.5506      65 -63.1987
      66 -62.9596      67 -63.4420      68 -63.3063      69 -63.0949      70 -63.4301
      71 -63.3071      72 -63.0418      73 -63.0564      74 -63.2196      75 -63.4835
      76 -63.1492      77 -63.5014      78 -62.9994      79 -63.1423      80 -63.4363
```

Here p = 0.000, and C = −0.251 V with a scatter of 0.185 V, so the correction is 0.000 − 0.5948 × (0.000)² + 0.5948 × (−1.000)² − (−1.000)(−0.251) − (−1)(0.000) = +0.344 eV. Charge −1 then relaxes by (−739.8015 + (0.344)) − (−740.5660 + (0.188)) = 0.92 eV. At these atoms the electron is spread widely enough to count as a band's, so the defect's own relaxation energy may be larger than this.

The level is the difference of the two formation energies, 12.24 − (8.37) = 3.87 eV above the valence band. Charge −1 is never the lowest, so it is metastable. A carrier spread out at the other charge's atoms, so the marked energies may be only bounds, with no band shape.

| The carrier comes from or goes to the | Zero-phonon line (eV) | Absorption (eV) | Emission (eV) | Width at 300 K (eV) |
|---|---|---|---|---|
| conduction band | 4.94 − 3.87 = 1.07 | 1.07 + 1.98 = 3.05 ± 0.07 | 1.07 − 0.92 = 0.15 ± 0.19 or less |  |
| valence band | 3.87 | 3.87 + 0.92 = 4.79 ± 0.19 or more | 3.87 − 1.98 = 1.89 ± 0.07 |  |

### The Se-on-Ti antisite (−1/−2)

Among the native defects, the two relaxed states gave these values.

| State | E_defect − E_perfect (eV) | Far atoms' constant (V) | E_corr (eV) | E_f against the pure elements, at E_F = 0 (eV) |
|---|---|---|---|---|
| Se-on-Ti antisite at −1 | 10.487 | −0.096 | 0.188 | 12.24 |
| Se-on-Ti antisite at −2 | 13.482 | −0.148 | 0.841 | 15.99 |

At charge −1, with the atoms of charge −2, VASP ended with these iterations and levels, in eV.

```
       N       E                     dE             d eps       ncg     rms          rms(c)
...
DAV:  11    -0.739852703568E+03    0.51675E-01   -0.12260E+00  1360   0.345E+00    0.168E+00
DAV:  12    -0.739858242437E+03   -0.55389E-02   -0.23372E-01  1360   0.149E+00    0.680E-01
DAV:  13    -0.739862933254E+03   -0.46908E-02   -0.26787E-02  1232   0.510E-01    0.326E-01
DAV:  14    -0.739864724528E+03   -0.17913E-02   -0.13117E-02  1280   0.328E-01    0.240E-01
DAV:  15    -0.739865187740E+03   -0.46321E-03   -0.32994E-03  1320   0.182E-01    0.945E-02
DAV:  16    -0.739865167977E+03    0.19763E-04   -0.67788E-04   808   0.884E-02
   1 F= -.73986517E+03 E0= -.73986517E+03  d E =-.112471E-18  mag=     1.0000

  free  energy   TOTEN  =      -739.86516798 eV
  energy  without entropy=     -739.86516798  energy(sigma->0) =     -739.86516798

 spin component 1
 k-point     1 :       0.2300    0.2700   -0.2920
  band No.  band energies     occupation
    224       0.4825      1.00000
    225       0.5590      1.00000
    226       0.5898      1.00000
    227       0.6220      1.00000
    228       0.7423      1.00000
    229       0.8620      1.00000
    230       4.2059      0.00000
    231       4.4479      0.00000
    232       4.5958      0.00000
    233       4.6133      0.00000
    234       4.7710      0.00000
    235       4.7786      0.00000
 spin component 2
 k-point     1 :       0.2300    0.2700   -0.2920
  band No.  band energies     occupation
    223       0.4489      1.00000
    224       0.5224      1.00000
    225       0.5711      1.00000
    226       0.5994      1.00000
    227       0.6704      1.00000
    228       0.7868      1.00000
    229       1.8928      0.00000
    230       4.2317      0.00000
    231       4.4491      0.00000
    232       4.6061      0.00000
    233       4.7329      0.00000
    234       4.7794      0.00000
```

This single point took 2 min of wall time on 16 CPU cores. Its potentials at the atoms were these, and are compared with those of the old charge's relaxed cell. Its atoms are Be 1 to 10, O 11 to 60, Ti 61 to 64 and Se 65 to 80.

```
       1 -36.4041       2 -36.9021       3 -36.3152       4 -37.0008       5 -36.3388
       6 -36.8402       7 -36.2338       8 -37.0387       9 -36.9019      10 -36.6292
      11 -76.7766      12 -76.7794      13 -77.3485      14 -76.7432      15 -77.3313
      16 -76.8883      17 -76.7827      18 -76.1533      19 -76.9268      20 -76.9283
      21 -76.7767      22 -77.1689      23 -77.1322      24 -76.7434      25 -77.3128
      26 -76.7732      27 -76.7060      28 -76.0936      29 -76.7591      30 -76.8773
      31 -76.3961      32 -77.1318      33 -77.0872      34 -76.6811      35 -76.9502
      36 -76.6223      37 -76.5131      38 -76.1828      39 -76.5782      40 -76.7059
      41 -76.8359      42 -77.2083      43 -77.0933      44 -76.6476      45 -77.1699
      46 -78.4089      47 -77.1987      48 -76.0077      49 -76.7469      50 -76.1397
      51 -76.8852      52 -76.9819      53 -77.0126      54 -76.6440      55 -77.3389
      56 -76.9689      57 -76.7101      58 -77.9058      59 -76.6927      60 -77.3210
      61 -60.3388      62 -60.2287      63 -60.0626      64 -59.8714      65 -63.3082
      66 -63.1192      67 -63.4232      68 -63.1819      69 -63.0717      70 -63.3809
      71 -63.1096      72 -62.9878      73 -62.9780      74 -63.1926      75 -62.7306
      76 -63.2202      77 -63.2822      78 -63.0876      79 -63.6999      80 -63.5247
```

Here p = 1.044, and C = 0.046 V with a scatter of 0.055 V, so the correction is 0.841 − 0.5948 × (−0.956)² + 0.5948 × (0.044)² − (0.044)(0.046) − (+1)(−0.148) = +0.444 eV. Charge −1 then relaxes by (−739.8652 + (0.444)) − (−740.5660 + (0.188)) = 0.96 eV.

At charge −2, with the atoms of charge −1, VASP ended with these iterations and levels, in eV.

```
       N       E                     dE             d eps       ncg     rms          rms(c)
...
DAV:  13    -0.736612789184E+03    0.17159E-02   -0.10195E-02   664   0.211E-01    0.186E-01
DAV:  14    -0.736613893937E+03   -0.11048E-02   -0.52663E-03   640   0.127E-01    0.437E-01
DAV:  15    -0.736612490765E+03    0.14032E-02   -0.11016E-02   424   0.134E-01    0.792E-02
DAV:  16    -0.736612816252E+03   -0.32549E-03   -0.68394E-04   304   0.661E-02    0.139E-01
DAV:  17    -0.736612672748E+03    0.14350E-03   -0.26009E-03   416   0.973E-02    0.576E-02
DAV:  18    -0.736612665636E+03    0.71122E-05   -0.28397E-04   296   0.463E-02
   1 F= -.73661267E+03 E0= -.73661266E+03  d E =-.197624E-05

  free  energy   TOTEN  =      -736.61266564 eV
  energy  without entropy=     -736.61266366  energy(sigma->0) =     -736.61266465

 k-point     1 :       0.2300    0.2700   -0.2920
  band No.  band energies     occupation
    224       0.5717      2.00000
    225       0.6662      2.00000
    226       0.8437      2.00000
    227       1.0881      2.00000
    228       1.3706      2.00000
    229       4.1314      1.99998
    230       4.2537      0.00002
    231       4.2690      0.00000
    232       4.4643      0.00000
    233       4.5740      0.00000
    234       4.6517      0.00000
    235       4.7254      0.00000
```

This single point took 4 min of wall time on 16 CPU cores. Its potentials at the atoms were these, and are compared with those of the old charge's relaxed cell. Its atoms are Be 1 to 10, O 11 to 60, Ti 61 to 64 and Se 65 to 80.

```
       1 -36.6775       2 -37.0319       3 -36.6662       4 -37.2552       5 -36.5765
       6 -37.0298       7 -36.2974       8 -37.0640       9 -36.3848      10 -36.4593
      11 -77.1333      12 -76.3017      13 -77.3350      14 -76.9659      15 -77.6592
      16 -77.1935      17 -77.0808      18 -76.1823      19 -76.9526      20 -77.0966
      21 -77.1177      22 -77.0969      23 -77.4798      24 -77.0337      25 -77.5927
      26 -77.1408      27 -77.0643      28 -76.4223      29 -77.0882      30 -77.2369
      31 -76.2407      32 -77.4684      33 -77.4395      34 -76.8843      35 -76.9918
      36 -76.4907      37 -76.3789      38 -76.4728      39 -76.8908      40 -76.9986
      41 -76.4660      42 -77.5349      43 -77.2779      44 -76.7879      45 -77.1371
      46 -77.0559      47 -76.7595      48 -76.0472      49 -76.9169      50 -75.1329
      51 -76.8302      52 -76.9905      53 -76.4538      54 -76.5022      55 -77.2349
      56 -76.9711      57 -76.7660      58 -75.8182      59 -76.5412      60 -76.8731
      61 -60.1230      62 -60.3478      63 -60.3651      64 -59.9446      65 -63.4389
      66 -63.2204      67 -63.7388      68 -63.5344      69 -63.4105      70 -63.7329
      71 -63.4010      72 -63.3407      73 -62.9855      74 -63.3307      75 -62.2200
      76 -63.0153      77 -60.1673      78 -62.9072      79 -62.9045      80 -63.2354
```

Here p = 0.522, and C = −0.094 V with a scatter of 0.071 V, so the correction is 0.188 − 0.5948 × (−0.478)² + 0.5948 × (−1.478)² − (−1.478)(−0.094) − (−1)(−0.096) = +1.116 eV. Charge −2 then relaxes by (−736.6127 + (1.116)) − (−737.5710 + (0.841)) = 1.23 eV.

The level is the difference of the two formation energies, 15.99 − (12.24) = 3.75 eV above the valence band. Between the two relaxed structures the atoms move by ΔQ = √(Σ m Δr²) = 7.39 amu^½ Å, and the furthest by 0.96 Å. Charge −1 is never the lowest, so it is metastable. ΔQ counts only the supercell's atoms, so the frequency takes the relaxation energies E′ before any correction, 0.701 eV at charge −1 and 0.958 eV at −2. Taking that one coordinate as harmonic, ħω = ħ√(2E′)/ΔQ is then 10.4 and 12.1 meV. The Huang–Rhys factors, the corrected energies over those, are 92.4 and 101.9. An emission band's width is √(8 ln 2) S_g ħω_g √(coth(ħω_e/2kT)/S_e), where g is the state that it ends in and e the one that it starts from.

| The carrier comes from or goes to the | Zero-phonon line (eV) | Absorption (eV) | Emission (eV) | Width at 300 K (eV) |
|---|---|---|---|---|
| conduction band | 4.94 − 3.75 = 1.19 | 1.19 + 0.96 = 2.14 ± 0.09 | 1.19 − 1.23 = −0.05 ± 0.13 (so no light) |  |
| valence band | 3.75 | 3.75 + 1.23 = 4.99 ± 0.13 | 3.75 − 0.96 = 2.79 ± 0.09 | 0.47 |

### The O interstitial (0/−1)

Among the native defects, the two relaxed states gave these values.

| State | E_defect − E_perfect (eV) | Far atoms' constant (V) | E_corr (eV) | E_f against the pure elements, at E_F = 0 (eV) |
|---|---|---|---|---|
| O interstitial at 0 | −5.535 | 0.000 | 0.000 | 0.14 |
| O interstitial at −1 | −1.914 | −0.139 | 0.146 | 4.01 |

At charge 0, with the atoms of charge −1, VASP ended with these iterations and levels, in eV.

```
       N       E                     dE             d eps       ncg     rms          rms(c)
...
DAV:   3    -0.754696629101E+03    0.10297E+00   -0.11725E+00   696   0.325E+00    0.127E+00
DAV:   4    -0.754689946064E+03    0.66830E-02   -0.15795E-01   680   0.117E+00    0.720E-01
DAV:   5    -0.754688570678E+03    0.13754E-02   -0.21330E-02   672   0.507E-01    0.357E-01
DAV:   6    -0.754689127100E+03   -0.55642E-03   -0.11887E-02   600   0.289E-01    0.187E-01
DAV:   7    -0.754688609501E+03    0.51760E-03   -0.20004E-03   616   0.149E-01    0.839E-02
DAV:   8    -0.754688631029E+03   -0.21528E-04   -0.12126E-03   488   0.907E-02
   1 F= -.75468863E+03 E0= -.75468863E+03  d E =-.198398E-18

  free  energy   TOTEN  =      -754.68863103 eV
  energy  without entropy=     -754.68863103  energy(sigma->0) =     -754.68863103

 k-point     1 :       0.2300    0.2700   -0.2920
  band No.  band energies     occupation
    228       0.3618      2.00000
    229       0.4094      2.00000
    230       0.4519      2.00000
    231       0.4968      2.00000
    232       0.5428      2.00000
    233       0.6167      2.00000
    234       1.3963      0.00000
    235       4.3906      0.00000
    236       4.4637      0.00000
    237       4.4793      0.00000
    238       4.5020      0.00000
    239       4.5469      0.00000
```

This single point took 6 min of wall time on 16 CPU cores. Its potentials at the atoms were these, and are compared with those of the old charge's relaxed cell. Its atoms are Be 1 to 10, O 11 to 61, Ti 62 to 66 and Se 67 to 81.

```
       1 -36.3152       2 -36.9822       3 -36.2489       4 -36.9421       5 -36.2043
       6 -36.8469       7 -36.5887       8 -36.9093       9 -36.7632      10 -37.1181
      11 -77.0094      12 -77.2714      13 -77.2491      14 -76.6806      15 -77.2491
      16 -76.9392      17 -76.7994      18 -76.1228      19 -76.9267      20 -76.9310
      21 -76.6434      22 -77.1783      23 -77.1263      24 -76.5628      25 -77.1425
      26 -76.8675      27 -76.7018      28 -76.0850      29 -76.6687      30 -76.8488
      31 -76.9150      32 -77.1540      33 -77.0806      34 -76.5843      35 -77.3200
      36 -76.8216      37 -76.6886      38 -76.0300      39 -76.6533      40 -76.7894
      41 -76.7742      42 -76.9929      43 -77.1670      44 -76.7212      45 -77.3574
      46 -76.7694      47 -76.7188      48 -76.1727      49 -76.7238      50 -76.9605
      51 -76.8703      52 -77.1666      53 -77.7077      54 -77.6571      55 -77.4537
      56 -76.9332      57 -77.0898      58 -76.4689      59 -77.7129      60 -76.8767
      61 -77.9705      62 -60.2189      63 -60.2084      64 -60.1114      65 -60.1885
      66 -60.3586      67 -63.2416      68 -63.2287      69 -63.4826      70 -63.0907
      71 -63.1373      72 -63.2118      73 -63.0823      74 -63.0193      75 -63.3513
      76 -63.1703      77 -63.0266      78 -63.3781      79 -64.8266      80 -63.0073
      81 -63.4488
```

Here p = 0.522, and C = 0.126 V with a scatter of 0.158 V, so the correction is 0.146 − 0.5948 × (−0.478)² + 0.5948 × (0.522)² − (0.522)(0.126) − (+1)(−0.139) = +0.245 eV. Charge 0 then relaxes by (−754.6886 + (0.245)) − (−756.5888 + (0.000)) = 2.15 eV.

At charge −1, with the atoms of charge 0, VASP ended with these iterations and levels, in eV.

```
       N       E                     dE             d eps       ncg     rms          rms(c)
...
DAV:  16    -0.752210900557E+03   -0.25159E-01   -0.89364E-02  1232   0.787E-01    0.712E-01
DAV:  17    -0.752214050375E+03   -0.31498E-02   -0.35024E-02  1304   0.451E-01    0.630E-01
DAV:  18    -0.752215458347E+03   -0.14080E-02   -0.39147E-02  1368   0.356E-01    0.829E-01
DAV:  19    -0.752214482826E+03    0.97552E-03   -0.16929E-02  1336   0.299E-01    0.175E-01
DAV:  20    -0.752214710849E+03   -0.22802E-03   -0.22545E-03  1048   0.113E-01    0.133E-01
DAV:  21    -0.752214751319E+03   -0.40470E-04   -0.85197E-04   592   0.646E-02
   1 F= -.75221475E+03 E0= -.75221467E+03  d E =-.165463E-03  mag=     1.0000

  free  energy   TOTEN  =      -752.21475132 eV
  energy  without entropy=     -752.21458586  energy(sigma->0) =     -752.21466859

 spin component 1
 k-point     1 :       0.2300    0.2700   -0.2920
  band No.  band energies     occupation
    229       0.4207      1.00000
    230       0.4483      1.00000
    231       0.4779      1.00000
    232       0.5071      1.00000
    233       0.5584      1.00000
    234       4.4213      0.99822
    235       4.5049      0.00135
    236       4.5096      0.00044
    237       4.5344      0.00000
    238       4.5518      0.00000
    239       4.9290      0.00000
    240       4.9789      0.00000
 spin component 2
 k-point     1 :       0.2300    0.2700   -0.2920
  band No.  band energies     occupation
    228       0.3598      1.00000
    229       0.4259      1.00000
    230       0.4523      1.00000
    231       0.4826      1.00000
    232       0.5107      1.00000
    233       0.5615      1.00000
    234       4.8151      0.00000
    235       4.8424      0.00000
    236       4.8558      0.00000
    237       4.9273      0.00000
    238       4.9902      0.00000
    239       5.0681      0.00000
```

This single point took 4 min of wall time on 16 CPU cores. Its potentials at the atoms were these, and are compared with those of the old charge's relaxed cell. Its atoms are Be 1 to 10, O 11 to 61, Ti 62 to 66 and Se 67 to 81.

```
       1 -36.4147       2 -37.0405       3 -36.4294       4 -37.0602       5 -36.3748
       6 -37.0236       7 -36.5200       8 -37.0207       9 -36.5602      10 -37.1140
      11 -76.8147      12 -77.1833      13 -77.2558      14 -76.8163      15 -77.3213
      16 -76.7832      17 -76.8023      18 -76.0000      19 -76.8981      20 -76.7532
      21 -76.8424      22 -77.2219      23 -77.2365      24 -76.7810      25 -77.3640
      26 -76.8302      27 -76.8384      28 -75.9877      29 -76.8501      30 -76.7882
      31 -76.8873      32 -77.1410      33 -77.2230      34 -76.7782      35 -77.4059
      36 -76.7792      37 -76.8159      38 -75.9917      39 -76.8552      40 -76.7986
      41 -76.8483      42 -77.1704      43 -77.1867      44 -76.6932      45 -77.3971
      46 -76.7801      47 -76.7837      48 -75.9881      49 -76.8152      50 -76.7310
      51 -76.8824      52 -77.2018      53 -77.6754      54 -77.2647      55 -77.4250
      56 -76.7914      57 -76.7397      58 -75.9367      59 -77.3852      60 -76.7628
      61 -76.7623      62 -59.7753      63 -59.7226      64 -59.8144      65 -59.7172
      66 -59.5857      67 -63.3162      68 -63.0007      69 -63.3898      70 -63.2820
      71 -63.0493      72 -63.4195      73 -63.2786      74 -63.0665      75 -63.4646
      76 -63.2245      77 -63.0185      78 -63.4313      79 -64.4309      80 -63.0255
      81 -63.4566
```

Here p = 0.000, and C = −0.257 V with a scatter of 0.162 V, so the correction is 0.000 − 0.5948 × (0.000)² + 0.5948 × (−1.000)² − (−1.000)(−0.257) − (−1)(0.000) = +0.338 eV. Charge −1 then relaxes by (−752.2147 + (0.338)) − (−752.9672 + (0.146)) = 0.94 eV. At these atoms the electron is spread widely enough to count as a band's, so the defect's own relaxation energy may be larger than this.

The level is the difference of the two formation energies, 4.01 − (0.14) = 3.87 eV above the valence band. Charge −1 is never the lowest, so it is metastable. A carrier spread out at the other charge's atoms, so the marked energies may be only bounds, with no band shape.

| The carrier comes from or goes to the | Zero-phonon line (eV) | Absorption (eV) | Emission (eV) | Width at 300 K (eV) |
|---|---|---|---|---|
| conduction band | 4.94 − 3.87 = 1.07 | 1.07 + 2.15 = 3.21 ± 0.14 | 1.07 − 0.94 = 0.12 ± 0.17 or less |  |
| valence band | 3.87 | 3.87 + 0.94 = 4.82 ± 0.17 or more | 3.87 − 2.15 = 1.73 ± 0.14 |  |

### The O interstitial (−1/−2)

Among the native defects, the two relaxed states gave these values.

| State | E_defect − E_perfect (eV) | Far atoms' constant (V) | E_corr (eV) | E_f against the pure elements, at E_F = 0 (eV) |
|---|---|---|---|---|
| O interstitial at −1 | −1.914 | −0.139 | 0.146 | 4.01 |
| O interstitial at −2 | 0.737 | −0.226 | 0.686 | 7.31 |

At charge −1, with the atoms of charge −2, VASP ended with these iterations and levels, in eV.

```
       N       E                     dE             d eps       ncg     rms          rms(c)
...
DAV:  11    -0.752132572964E+03    0.85830E-01   -0.12010E+00  1360   0.340E+00    0.145E+00
DAV:  12    -0.752153020129E+03   -0.20447E-01   -0.25669E-01  1352   0.135E+00    0.800E-01
DAV:  13    -0.752155422129E+03   -0.24020E-02   -0.38267E-02  1376   0.587E-01    0.380E-01
DAV:  14    -0.752156703171E+03   -0.12810E-02   -0.14000E-02  1296   0.318E-01    0.250E-01
DAV:  15    -0.752157530065E+03   -0.82689E-03   -0.40461E-03  1368   0.189E-01    0.118E-01
DAV:  16    -0.752157412635E+03    0.11743E-03   -0.73039E-04   824   0.994E-02
   1 F= -.75215741E+03 E0= -.75215741E+03  d E =-.819159E-15  mag=     1.0000

  free  energy   TOTEN  =      -752.15741264 eV
  energy  without entropy=     -752.15741264  energy(sigma->0) =     -752.15741264

 spin component 1
 k-point     1 :       0.2300    0.2700   -0.2920
  band No.  band energies     occupation
    229       0.3966      1.00000
    230       0.4754      1.00000
    231       0.4878      1.00000
    232       0.5586      1.00000
    233       0.5941      1.00000
    234       0.7447      1.00000
    235       4.3246      0.00000
    236       4.4047      0.00000
    237       4.4618      0.00000
    238       4.4723      0.00000
    239       4.7376      0.00000
    240       4.8041      0.00000
 spin component 2
 k-point     1 :       0.2300    0.2700   -0.2920
  band No.  band energies     occupation
    228       0.3861      1.00000
    229       0.4234      1.00000
    230       0.4887      1.00000
    231       0.5195      1.00000
    232       0.6003      1.00000
    233       0.6876      1.00000
    234       1.4944      0.00000
    235       4.3261      0.00000
    236       4.4059      0.00000
    237       4.4623      0.00000
    238       4.4726      0.00000
    239       4.7410      0.00000
```

This single point took 2 min of wall time on 16 CPU cores. Its potentials at the atoms were these, and are compared with those of the old charge's relaxed cell. Its atoms are Be 1 to 10, O 11 to 61, Ti 62 to 66 and Se 67 to 81.

```
       1 -36.3887       2 -37.0036       3 -36.3686       4 -37.0281       5 -36.2068
       6 -36.9114       7 -36.3776       8 -36.9521       9 -36.5506      10 -36.8294
      11 -77.1875      12 -77.1146      13 -77.2494      14 -76.7015      15 -77.2219
      16 -77.0726      17 -76.8832      18 -76.1828      19 -76.8774      20 -76.9541
      21 -76.6974      22 -77.1696      23 -77.1810      24 -76.6235      25 -77.2192
      26 -76.9525      27 -76.7816      28 -76.1614      29 -76.7545      30 -76.9275
      31 -76.5799      32 -77.2267      33 -77.1517      34 -76.6507      35 -77.1209
      36 -76.8251      37 -76.6871      38 -76.0896      39 -76.7419      40 -76.7978
      41 -76.7426      42 -77.0592      43 -77.2018      44 -76.7226      45 -77.2884
      46 -76.5898      47 -76.7203      48 -76.1908      49 -76.7530      50 -76.8736
      51 -76.8544      52 -77.0492      53 -76.3586      54 -76.7556      55 -77.3750
      56 -76.9569      57 -76.9752      58 -76.0878      59 -76.7966      60 -76.8771
      61 -77.2513      62 -60.2710      63 -60.3166      64 -60.1811      65 -60.1728
      66 -59.8183      67 -63.2539      68 -63.2251      69 -63.6230      70 -63.1657
      71 -63.2764      72 -63.2911      73 -63.1784      74 -63.0763      75 -63.1172
      76 -63.2113      77 -63.0299      78 -63.3006      79 -63.5170      80 -62.9664
      81 -63.4333
```

Here p = 1.044, and C = 0.115 V with a scatter of 0.135 V, so the correction is 0.686 − 0.5948 × (−0.956)² + 0.5948 × (0.044)² − (0.044)(0.115) − (+1)(−0.226) = +0.364 eV. Charge −1 then relaxes by (−752.1574 + (0.364)) − (−752.9672 + (0.146)) = 1.03 eV.

At charge −2, with the atoms of charge −1, VASP ended with these iterations and levels, in eV.

```
       N       E                     dE             d eps       ncg     rms          rms(c)
...
DAV:  10    -0.749317122813E+03    0.77957E-02   -0.10272E-01   688   0.819E-01    0.558E-01
DAV:  11    -0.749316356553E+03    0.76626E-03   -0.37472E-02   720   0.712E-01    0.438E-01
DAV:  12    -0.749316060247E+03    0.29631E-03   -0.84745E-03   680   0.291E-01    0.392E-01
DAV:  13    -0.749314283987E+03    0.17763E-02   -0.52730E-03   688   0.232E-01    0.177E-01
DAV:  14    -0.749313854952E+03    0.42904E-03   -0.19184E-03   528   0.122E-01    0.831E-02
DAV:  15    -0.749313768236E+03    0.86716E-04   -0.10642E-03   552   0.924E-02
   1 F= -.74931377E+03 E0= -.74931377E+03  d E =-.242190E-17

  free  energy   TOTEN  =      -749.31376824 eV
  energy  without entropy=     -749.31376824  energy(sigma->0) =     -749.31376824

 k-point     1 :       0.2300    0.2700   -0.2920
  band No.  band energies     occupation
    229       0.6281      2.00000
    230       0.7392      2.00000
    231       1.1730      2.00000
    232       1.4205      2.00000
    233       1.6168      2.00000
    234       3.9211      2.00000
    235       4.2183      0.00000
    236       4.2902      0.00000
    237       4.3364      0.00000
    238       4.3968      0.00000
    239       4.6547      0.00000
    240       4.7137      0.00000
```

This single point took 3 min of wall time on 16 CPU cores. Its potentials at the atoms were these, and are compared with those of the old charge's relaxed cell. Its atoms are Be 1 to 10, O 11 to 61, Ti 62 to 66 and Se 67 to 81.

```
       1 -36.6133       2 -37.0668       3 -36.7459       4 -37.1938       5 -36.4623
       6 -37.1980       7 -36.1223       8 -37.1900       9 -35.9112      10 -36.3689
      11 -76.7224      12 -76.9916      13 -77.3703      14 -76.9138      15 -77.2711
      16 -76.9865      17 -76.8441      18 -76.2535      19 -76.8160      20 -77.0495
      21 -77.1029      22 -77.2245      23 -77.5098      24 -77.0545      25 -77.6183
      26 -77.1282      27 -77.1062      28 -76.3872      29 -77.1156      30 -76.9254
      31 -76.6456      32 -77.1950      33 -77.4633      34 -76.9950      35 -77.2240
      36 -77.0782      37 -76.9886      38 -76.2357      39 -77.0765      40 -77.1601
      41 -76.8239      42 -77.4225      43 -77.4271      44 -76.6791      45 -77.2745
      46 -76.5538      47 -76.7790      48 -76.3273      49 -76.9296      50 -76.7894
      51 -76.9095      52 -77.2083      53 -74.8306      54 -75.3020      55 -77.2925
      56 -77.0139      57 -76.7097      58 -75.3698      59 -75.5376      60 -76.8701
      61 -74.3845      62 -60.2999      63 -60.3957      64 -60.2495      65 -60.3735
      66 -59.0446      67 -63.3711      68 -63.1904      69 -63.2757      70 -63.5766
      71 -63.0942      72 -63.7039      73 -63.5303      74 -63.4095      75 -63.3394
      76 -63.3385      77 -63.2276      78 -63.3345      79 -61.0362      80 -63.0401
      81 -63.4376
```

Here p = 0.522, and C = −0.131 V with a scatter of 0.172 V, so the correction is 0.146 − 0.5948 × (−0.478)² + 0.5948 × (−1.478)² − (−1.478)(−0.131) − (−1)(−0.139) = +0.977 eV. Charge −2 then relaxes by (−749.3138 + (0.977)) − (−750.3166 + (0.686)) = 1.29 eV.

The level is the difference of the two formation energies, 7.31 − (4.01) = 3.29 eV above the valence band. Between the two relaxed structures the atoms move by ΔQ = √(Σ m Δr²) = 3.59 amu^½ Å, and the furthest by 0.31 Å. Charge −1 is never the lowest, so it is metastable. ΔQ counts only the supercell's atoms, so the frequency takes the relaxation energies E′ before any correction, 0.810 eV at charge −1 and 1.003 eV at −2. Taking that one coordinate as harmonic, ħω = ħ√(2E′)/ΔQ is then 22.9 and 25.5 meV. The Huang–Rhys factors, the corrected energies over those, are 44.9 and 50.8. An emission band's width is √(8 ln 2) S_g ħω_g √(coth(ħω_e/2kT)/S_e), where g is the state that it ends in and e the one that it starts from.

| The carrier comes from or goes to the | Zero-phonon line (eV) | Absorption (eV) | Emission (eV) | Width at 300 K (eV) |
|---|---|---|---|---|
| conduction band | 4.94 − 3.29 = 1.64 | 1.64 + 1.03 = 2.67 ± 0.17 | 1.64 − 1.29 = 0.35 ± 0.28 | 0.71 |
| valence band | 3.29 | 3.29 + 1.29 = 4.59 ± 0.28 | 3.29 − 1.03 = 2.27 ± 0.17 | 0.50 |

### The O vacancy (+2/+1)

Among the native defects, the two relaxed states gave these values.

| State | E_defect − E_perfect (eV) | Far atoms' constant (V) | E_corr (eV) | E_f against the pure elements, at E_F = 0 (eV) |
|---|---|---|---|---|
| O vacancy at +2 | 4.364 | 0.221 | 0.695 | −0.82 |
| O vacancy at +1 | 6.133 | 0.109 | 0.175 | 0.53 |

At charge +2, with the atoms of charge +1, VASP ended with these iterations and levels, in eV.

```
       N       E                     dE             d eps       ncg     rms          rms(c)
...
DAV:  12    -0.745501369020E+03   -0.56667E-03   -0.11409E-02   528   0.253E-01    0.156E-01
DAV:  13    -0.745501984340E+03   -0.61532E-03   -0.17201E-03   496   0.101E-01    0.246E-01
DAV:  14    -0.745502410072E+03   -0.42573E-03   -0.88200E-04   368   0.661E-02    0.337E-01
DAV:  15    -0.745501963799E+03    0.44627E-03   -0.20383E-04   288   0.420E-02    0.307E-01
DAV:  16    -0.745501506446E+03    0.45735E-03   -0.49693E-04   288   0.431E-02    0.200E-01
DAV:  17    -0.745501520593E+03   -0.14147E-04   -0.21957E-04   280   0.336E-02
   1 F= -.74550152E+03 E0= -.74549960E+03  d E =-.384193E-02

  free  energy   TOTEN  =      -745.50152059 eV
  energy  without entropy=     -745.49767866  energy(sigma->0) =     -745.49959963

 k-point     1 :       0.2300    0.2700   -0.2920
  band No.  band energies     occupation
    221       0.2716      2.00000
    222       0.2860      2.00000
    223       0.3649      2.00000
    224       0.4015      2.00000
    225       0.4751      2.00000
    226       0.5393      1.94013
    227       0.5926      0.05987
    228       4.1868      0.00000
    229       4.2007      0.00000
    230       4.2860      0.00000
    231       4.3931      0.00000
    232       4.4699      0.00000
```

This single point took 2 min of wall time on 16 CPU cores. Its potentials at the atoms were these, and are compared with those of the old charge's relaxed cell. Its atoms are Be 1 to 10, O 11 to 59, Ti 60 to 64 and Se 65 to 79.

```
       1 -36.4284       2 -37.3525       3 -36.3894       4 -37.4230       5 -36.2380
       6 -36.8673       7 -36.5543       8 -36.7992       9 -36.8835      10 -37.1016
      11 -76.9806      12 -77.2577      13 -77.4912      14 -76.8269      15 -77.3979
      16 -77.0669      17 -77.0534      18 -76.4005      19 -77.0322      20 -77.2434
      21 -76.7112      22 -79.0305      23 -77.5356      24 -76.8068      25 -77.1662
      26 -76.8466      27 -76.8448      28 -76.5732      29 -76.8839      30 -76.9449
      31 -76.7904      32 -77.5398      33 -77.1339      34 -76.6177      35 -77.2044
      36 -76.8336      37 -76.7205      38 -76.0911      39 -76.7313      40 -76.8359
      41 -76.9515      42 -77.0648      43 -77.2192      44 -76.7447      45 -77.4903
      46 -77.0187      47 -76.7944      48 -76.1448      49 -76.7769      50 -76.9889
      51 -77.0246      52 -77.5312      53 -77.1264      54 -78.9596      55 -77.3231
      56 -77.1708      57 -76.6855      58 -77.6303      59 -77.1342      60 -60.4823
      61 -60.2897      62 -60.1576      63 -60.2012      64 -60.5905      65 -63.3513
      66 -63.4343      67 -63.5133      68 -63.3160      69 -63.2471      70 -63.2203
      71 -63.0922      72 -63.0507      73 -63.2376      74 -63.1995      75 -63.0325
      76 -63.4383      77 -63.6714      78 -63.1279      79 -64.8513
```

Here p = −0.522, and C = 0.139 V with a scatter of 0.039 V, so the correction is 0.175 − 0.5948 × (0.478)² + 0.5948 × (1.478)² − (1.478)(0.139) − (+1)(0.109) = +1.024 eV. Charge +2 then relaxes by (−745.4996 + (1.024)) − (−746.6893 + (0.695)) = 1.52 eV.

At charge +1, with the atoms of charge +2, VASP ended with these iterations and levels, in eV.

```
       N       E                     dE             d eps       ncg     rms          rms(c)
...
DAV:  11    -0.743204066073E+03    0.70884E-02   -0.17481E+00  1296   0.378E+00    0.190E+00
DAV:  12    -0.743198405079E+03    0.56610E-02   -0.32412E-01  1328   0.167E+00    0.911E-01
DAV:  13    -0.743207218293E+03   -0.88132E-02   -0.59131E-02  1216   0.684E-01    0.433E-01
DAV:  14    -0.743209147436E+03   -0.19291E-02   -0.12183E-02  1288   0.360E-01    0.230E-01
DAV:  15    -0.743210178150E+03   -0.10307E-02   -0.56502E-03  1304   0.225E-01    0.151E-01
DAV:  16    -0.743210247429E+03   -0.69279E-04   -0.13135E-03  1072   0.117E-01
   1 F= -.74321025E+03 E0= -.74321025E+03  d E =-.308840E-30  mag=     1.0000

  free  energy   TOTEN  =      -743.21024743 eV
  energy  without entropy=     -743.21024743  energy(sigma->0) =     -743.21024743

 spin component 1
 k-point     1 :       0.2300    0.2700   -0.2920
  band No.  band energies     occupation
    222       0.2398      1.00000
    223       0.2697      1.00000
    224       0.2908      1.00000
    225       0.3242      1.00000
    226       0.4212      1.00000
    227       3.8298      1.00000
    228       4.2028      0.00000
    229       4.2600      0.00000
    230       4.3068      0.00000
    231       4.3339      0.00000
    232       4.4407      0.00000
    233       4.5722      0.00000
 spin component 2
 k-point     1 :       0.2300    0.2700   -0.2920
  band No.  band energies     occupation
    221       0.1977      1.00000
    222       0.2497      1.00000
    223       0.2769      1.00000
    224       0.2963      1.00000
    225       0.3510      1.00000
    226       0.4672      1.00000
    227       4.2119      0.00000
    228       4.2727      0.00000
    229       4.3181      0.00000
    230       4.3428      0.00000
    231       4.4459      0.00000
    232       4.5439      0.00000
```

This single point took 3 min of wall time on 16 CPU cores. Its potentials at the atoms were these, and are compared with those of the old charge's relaxed cell. Its atoms are Be 1 to 10, O 11 to 59, Ti 60 to 64 and Se 65 to 79.

```
       1 -36.5523       2 -36.8015       3 -36.6944       4 -37.1567       5 -36.5430
       6 -37.1581       7 -36.5783       8 -37.0948       9 -36.3521      10 -37.1578
      11 -76.9694      12 -77.3216      13 -77.3995      14 -76.9489      15 -77.5112
      16 -77.1060      17 -76.8437      18 -76.2445      19 -76.9183      20 -77.1731
      21 -77.0309      22 -76.8083      23 -77.5309      24 -77.0475      25 -77.5065
      26 -77.0339      27 -76.9292      28 -76.7212      29 -77.0650      30 -77.0527
      31 -77.0371      32 -77.4517      33 -77.4062      34 -76.8372      35 -77.4253
      36 -77.1067      37 -77.0203      38 -76.3311      39 -76.9670      40 -77.0818
      41 -76.9467      42 -77.3841      43 -77.4244      44 -76.8074      45 -77.4257
      46 -77.2034      47 -77.0331      48 -76.2375      49 -76.9155      50 -77.0412
      51 -77.2596      52 -77.1713      53 -76.7458      54 -77.1602      55 -77.0448
      56 -76.9915      57 -76.1394      58 -77.4315      59 -77.1480      60 -60.2794
      61 -60.3401      62 -60.3802      63 -60.4205      64 -60.3952      65 -63.3692
      66 -63.2864      67 -63.5441      68 -63.4958      69 -63.2037      70 -63.5615
      71 -63.3488      72 -63.2321      73 -63.5387      74 -63.3135      75 -63.2669
      76 -63.4998      77 -62.6345      78 -63.3150      79 -62.6379
```

Here p = −1.044, and C = −0.054 V with a scatter of 0.068 V, so the correction is 0.695 − 0.5948 × (0.956)² + 0.5948 × (−0.044)² − (−0.044)(−0.054) − (−1)(0.221) = +0.371 eV. Charge +1 then relaxes by (−743.2102 + (0.371)) − (−744.9200 + (0.175)) = 1.91 eV.

The level is the difference of the two formation energies, 0.53 − (−0.82) = 1.35 eV above the valence band. Between the two relaxed structures the atoms move by ΔQ = √(Σ m Δr²) = 6.29 amu^½ Å, and the furthest by 0.59 Å. ΔQ counts only the supercell's atoms, so the frequency takes the relaxation energies E′ before any correction, 1.190 eV at charge +2 and 1.710 eV at +1. Taking that one coordinate as harmonic, ħω = ħ√(2E′)/ΔQ is then 15.9 and 19.0 meV. The Huang–Rhys factors, the corrected energies over those, are 95.7 and 100.2. An emission band's width is √(8 ln 2) S_g ħω_g √(coth(ħω_e/2kT)/S_e), where g is the state that it ends in and e the one that it starts from.

| The carrier comes from or goes to the | Zero-phonon line (eV) | Absorption (eV) | Emission (eV) | Width at 300 K (eV) |
|---|---|---|---|---|
| conduction band | 4.94 − 1.35 = 3.59 | 3.59 + 1.52 = 5.10 ± 0.08 | 3.59 − 1.91 = 1.68 ± 0.20 | 0.84 |
| valence band | 1.35 | 1.35 + 1.91 = 3.26 ± 0.20 | 1.35 − 1.52 = −0.17 ± 0.08 (so no light) |  |

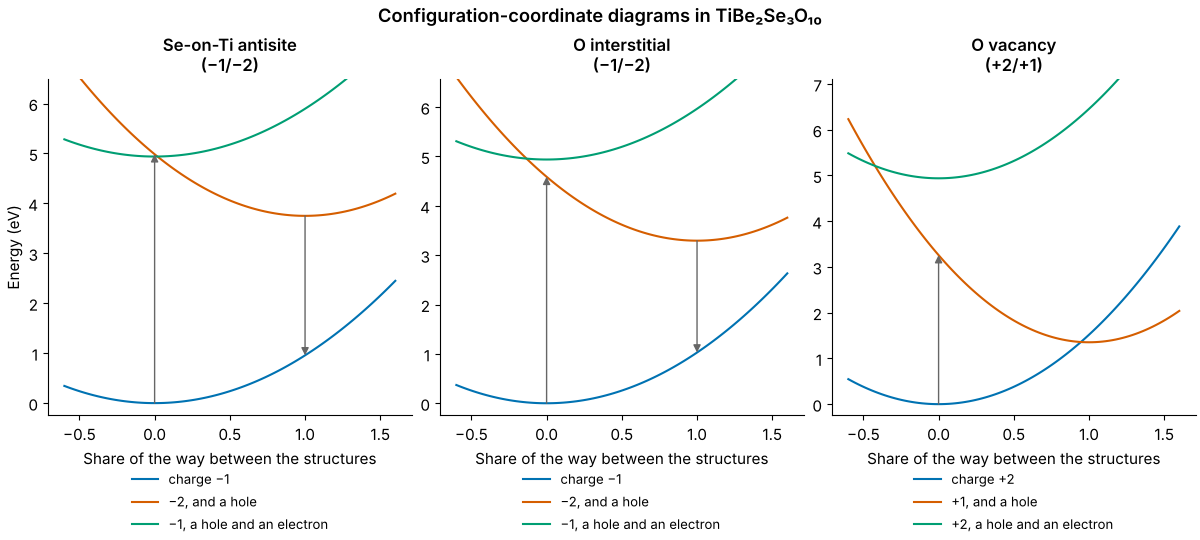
For three transitions that have a band shape, each charge state's energy along the straight line between the two relaxed structures, drawn as a parabola through its two calculated points. The arrow up is absorption of an electron from the valence band into the defect, and any arrow down is emission as a hole is caught. The green curve is the blue one raised by the gap.

### Limits

Only two points fix each parabola, so a large change of structure is described roughly. No transition's strength was calculated, nor the rate at which it would pass without light, so these are where bands would lie and not how bright they would be. An absorption above the gap would be hidden by the crystal's own. The error bars leave out the cell's size and the functional.
